# Simulated properties of Os5Pd3, polymorph S3

Os5Pd3 is treated as an alloy, with no charges. A structure search gave the polymorphs and their orderings their names. “The learned potential” is the interatomic potential of that search. Our DFT code, like VASP, is a plane-wave DFT code. These logs supplement a report on the compound, whose other calculations supply the inputs that aren't derived here.

S3, an ordered state, as calculated in r²SCAN+rVV10 with no U, in fractional coordinates:
R-3m; a 2.736, b 2.736, c 105.447, α 90.0, β 90.0, γ 120.0
Pd 6c 0.333 0.667 0.989
Pd 6c 0.333 0.667 0.946
Pd 6c 0.000 0.000 0.968
Os 6c 0.333 0.667 0.823
Os 6c 0.000 0.000 0.762
Os 6c 0.333 0.667 0.782
Os 6c 0.000 0.000 0.803
Os 6c 0.000 0.000 0.925
Os has 12 neighbours at 2.63–2.74 Å; Pd has 12 neighbours at 2.73–2.78 Å.

A calculation below may use another cell or other axes, or relax the structure again.

## Thermal expansion and heat capacity of polymorph S3

The phonons here are calculated in the learned interatomic potential that was used for the structure search.

A harmonic crystal doesn't expand. A real one does because its frequencies change with strain, so that straining it can lower the phonons' free energy at the cost of some elastic energy. Two routes are taken. The first expands to first order about the static structure, which gives every direction. The second finds the least of the free energy over several volumes, which also gives the bulk modulus against temperature, but it keeps the static shape of the cell at each volume. Neither includes the change of frequency that the phonons' own amplitudes bring.

### Polymorph S3

The structure (R-3m, 16 atoms) was taken from DFT and relaxed again in the learned potential, since phonons need a structure at rest in the forces that are used. Its volume went from 14.238 to 14.238 Å³ per atom, a change of 0.0%, and the furthest that an atom moved within the cell was 0.000 Å. The conventional cell is then a = 2.736, b = 2.736 and c = 105.447 Å, with α = 90.0°, β = 90.0° and γ = 120.0°.

The force constants come from moving each of the 16 atoms of the primitive cell by ±0.02 Å along three axes, in a supercell of 2928 atoms whose shortest repeat is 37.0 Å. On a mesh of 24×24×2 wave vectors, which avoids Γ, the frequencies reach 7.07 THz and average 4.85 THz. The lowest is 0.31 THz, so none is imaginary.

The mesh's modes are spread as follows, per atom of the crystal. Each mode is divided among the elements by their shares of its kinetic energy.

| Frequency (THz) | All | Pd | Os |
| --- | --- | --- | --- |
| 0.24 to 0.47 | 0.0007 | 0.0002 | 0.0005 |
| 0.47 to 0.71 | 0.0012 | 0.0004 | 0.0008 |
| 0.71 to 0.94 | 0.0033 | 0.0017 | 0.0016 |
| 0.94 to 1.18 | 0.0044 | 0.0023 | 0.0021 |
| 1.18 to 1.41 | 0.0078 | 0.0046 | 0.0032 |
| 1.41 to 1.65 | 0.0114 | 0.0071 | 0.0043 |
| 1.65 to 1.89 | 0.0163 | 0.0100 | 0.0062 |
| 1.89 to 2.12 | 0.0202 | 0.0126 | 0.0075 |
| 2.12 to 2.36 | 0.0272 | 0.0170 | 0.0102 |
| 2.36 to 2.59 | 0.0347 | 0.0216 | 0.0131 |
| 2.59 to 2.83 | 0.0443 | 0.0276 | 0.0166 |
| 2.83 to 3.07 | 0.0586 | 0.0371 | 0.0215 |
| 3.07 to 3.30 | 0.0832 | 0.0495 | 0.0337 |
| 3.30 to 3.54 | 0.1285 | 0.0676 | 0.0609 |
| 3.54 to 3.77 | 0.1646 | 0.0730 | 0.0916 |
| 3.77 to 4.01 | 0.1834 | 0.0763 | 0.1071 |
| 4.01 to 4.24 | 0.1829 | 0.0663 | 0.1167 |
| 4.24 to 4.48 | 0.1904 | 0.0690 | 0.1214 |
| 4.48 to 4.72 | 0.1823 | 0.0629 | 0.1194 |
| 4.72 to 4.95 | 0.1848 | 0.0537 | 0.1311 |
| 4.95 to 5.19 | 0.1827 | 0.0491 | 0.1336 |
| 5.19 to 5.42 | 0.1749 | 0.0416 | 0.1333 |
| 5.42 to 5.66 | 0.2021 | 0.0452 | 0.1570 |
| 5.66 to 5.90 | 0.1507 | 0.0395 | 0.1112 |
| 5.90 to 6.13 | 0.1722 | 0.0543 | 0.1179 |
| 6.13 to 6.37 | 0.2100 | 0.0908 | 0.1192 |
| 6.37 to 6.60 | 0.2402 | 0.0767 | 0.1635 |
| 6.60 to 6.84 | 0.1126 | 0.0445 | 0.0681 |
| 6.84 to 7.07 | 0.0243 | 0.0227 | 0.0016 |

#### Heat capacity and entropy

With x = hν/kT, a mode adds k·x²eˣ/(eˣ − 1)² to the heat capacity, k[x/(eˣ − 1) − ln(1 − e⁻ˣ)] to the entropy, and hν/2 + kT ln(1 − e⁻ˣ) to the free energy. These are averaged over the mesh, and given per atom. The mean square frequency is 25.08 THz², which corresponds to a Debye temperature of (h/k)·√(5⟨ν²⟩/3) = 310 K.

| T (K) | Free energy (meV) | Energy (meV) | Entropy (k) | Cv (k) | Cv (J/(g K)) |
| --- | --- | --- | --- | --- | --- |
| 0 | 30.11 | 30.11 | 0.0000 | 0.0000 | 0.0000 |
| 30 | 30.07 | 30.21 | 0.0538 | 0.1859 | 0.0097 |
| 40 | 29.99 | 30.48 | 0.1395 | 0.4360 | 0.0228 |
| 50 | 29.82 | 30.98 | 0.2691 | 0.7410 | 0.0388 |
| 75 | 28.79 | 33.38 | 0.7103 | 1.4520 | 0.0760 |
| 100 | 26.73 | 37.07 | 1.2001 | 1.9398 | 0.1016 |
| 125 | 23.63 | 41.61 | 1.6687 | 2.2480 | 0.1177 |
| 150 | 19.57 | 46.68 | 2.0973 | 2.4457 | 0.1281 |
| 200 | 8.89 | 57.75 | 2.8353 | 2.6682 | 0.1397 |
| 250 | −4.68 | 69.52 | 3.4441 | 2.7812 | 0.1456 |
| 300 | −20.65 | 81.65 | 3.9573 | 2.8456 | 0.1490 |
| 350 | −38.68 | 94.00 | 4.3992 | 2.8854 | 0.1511 |
| 400 | −58.48 | 106.50 | 4.7863 | 2.9117 | 0.1524 |
| 450 | −79.86 | 119.08 | 5.1304 | 2.9299 | 0.1534 |
| 500 | −102.65 | 131.74 | 5.4398 | 2.9430 | 0.1541 |
| 600 | −151.91 | 157.18 | 5.9780 | 2.9603 | 0.1550 |
| 700 | −205.44 | 182.74 | 6.4352 | 2.9707 | 0.1555 |
| 800 | −262.65 | 208.37 | 6.8324 | 2.9776 | 0.1559 |
| 900 | −323.06 | 234.05 | 7.1834 | 2.9822 | 0.1561 |
| 1000 | −386.34 | 259.76 | 7.4978 | 2.9856 | 0.1563 |

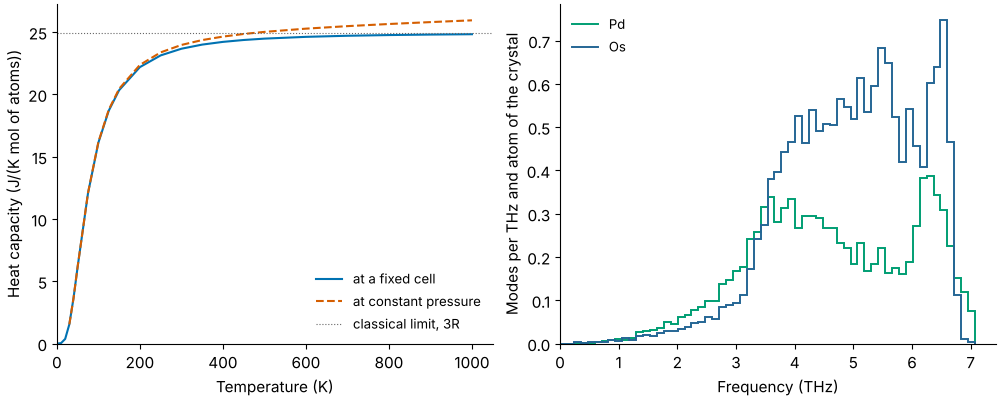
The lattice's heat capacity in S3 (left), and the density of the phonons from which it comes, divided among the elements by their shares of each mode's kinetic energy (right).

#### Stiffness

The cell was strained by ±0.6% in each of the six Voigt directions, with shears as engineering strains, and its atoms were relaxed each time. x, y and z are the Cartesian axes in which the conventional cell's unit vectors are a = (1.000, 0.000, 0.000), b = (−0.500, 0.866, 0.000), c = (0.000, 0.000, 1.000). Stresses are in GPa, and positive in tension.

| Strain | xx | yy | zz | yz | xz | xy | Energy (meV/atom) | Largest shift (Å) |
| --- | --- | --- | --- | --- | --- | --- | --- | --- |
| +xx | 3.308 | 1.187 | 0.965 | −0.035 | 0.000 | 0.000 | 0.892 | 0.012 |
| −xx | −3.525 | −1.226 | −0.988 | 0.038 | 0.000 | 0.000 | 0.930 | 0.012 |
| +yy | 1.171 | 3.325 | 0.965 | 0.036 | 0.000 | 0.000 | 0.894 | 0.012 |
| −yy | −1.243 | −3.507 | −0.988 | −0.037 | 0.000 | 0.000 | 0.927 | 0.012 |
| +zz | 0.944 | 0.944 | 2.951 | 0.000 | 0.000 | 0.000 | 0.796 | 0.024 |
| −zz | −1.010 | −1.010 | −3.143 | 0.000 | 0.000 | 0.000 | 0.830 | 0.023 |
| +yz | −0.044 | 0.036 | −0.024 | 0.517 | 0.000 | 0.000 | 0.138 | 0.039 |
| −yz | 0.030 | −0.037 | −0.024 | −0.519 | 0.000 | 0.000 | 0.139 | 0.040 |
| +xz | 0.000 | −0.007 | −0.024 | 0.001 | 0.518 | −0.037 | 0.138 | 0.040 |
| −xz | 0.000 | −0.007 | −0.024 | 0.001 | −0.518 | 0.037 | 0.138 | 0.040 |
| +xy | −0.008 | −0.025 | 0.001 | 0.000 | −0.037 | 1.104 | 0.294 | 0.012 |
| −xy | −0.008 | −0.025 | 0.002 | 0.000 | 0.037 | −1.104 | 0.294 | 0.012 |

Each column of the stiffness is the difference between two such stresses over 0.012. So C₁₁ = (3.308 − (−3.525))/0.012 = 569.4 GPa. Making the matrix symmetric and giving it the relaxed structure's symmetry changes no entry by more than 0.2 GPa.

| C (GPa) | xx | yy | zz | yz | xz | xy |
| --- | --- | --- | --- | --- | --- | --- |
| xx | 569.3 | 201.2 | 162.8 | −6.1 | 0.0 | 0.0 |
| yy | 201.2 | 569.3 | 162.8 | 6.1 | 0.0 | 0.0 |
| zz | 162.8 | 162.8 | 507.9 | 0.0 | 0.0 | 0.0 |
| yz | −6.1 | 6.1 | 0.0 | 86.3 | 0.0 | 0.0 |
| xz | 0.0 | 0.0 | 0.0 | 0.0 | 86.3 | −6.1 |
| xy | 0.0 | 0.0 | 0.0 | 0.0 | −6.1 | 184.1 |

Its least eigenvalue is 85.9 GPa, so it resists every strain. Its inverse is the compliance S, and one over the sum of S's upper left nine entries is the static bulk modulus under even pressure, 298.1 GPa.

#### Grüneisen parameters

The force constants were calculated again in each of the twelve strained cells. A mode with eigenvector e and angular frequency ω then has γᵢ = −⟨e|∂D/∂εᵢ|e⟩/(2ω²) = −∂ln ω/∂εᵢ, where D is the dynamical matrix, and its volume parameter is the mean of γ along x, y and z. The optical modes at Γ are these. Each tensor is given the relaxed structure's symmetry, since a supercell can have less. Modes within 0.005 THz share their mean.

| Mode | THz | Mostly | γ xx | γ yy | γ zz | γ volume |
| --- | --- | --- | --- | --- | --- | --- |
| 4 | 0.71 | Pd 77% | 1.03 | 1.03 | 6.49 | 2.85 |
| 5 | 0.71 | Pd 77% | 1.03 | 1.03 | 6.49 | 2.85 |
| 6 | 0.76 | Os 72% | 0.78 | 0.78 | 3.40 | 1.65 |
| 7 | 0.76 | Os 72% | 0.78 | 0.78 | 3.40 | 1.65 |
| 8 | 1.39 | Pd 78% | 0.96 | 0.96 | 7.05 | 2.99 |
| 9 | 1.39 | Pd 78% | 0.96 | 0.96 | 7.05 | 2.99 |
| 10 | 1.48 | Os 70% | 0.79 | 0.79 | 3.38 | 1.65 |
| 11 | 1.48 | Os 70% | 0.79 | 0.79 | 3.38 | 1.65 |
| 12 | 1.51 | Os 79% | 1.17 | 1.17 | 3.87 | 2.07 |
| 13 | 1.69 | Pd 68% | 1.34 | 1.34 | 4.77 | 2.48 |
| 14 | 2.05 | Pd 79% | 0.92 | 0.92 | 6.99 | 2.94 |
| 15 | 2.06 | Pd 79% | 0.92 | 0.92 | 6.99 | 2.94 |
| 16 | 2.12 | Os 54% | 0.82 | 0.82 | 4.27 | 1.97 |
| 17 | 2.12 | Os 54% | 0.82 | 0.82 | 4.27 | 1.97 |
| 18 | 2.51 | Pd 72% | 0.90 | 0.90 | 6.05 | 2.61 |
| 19 | 2.51 | Pd 72% | 0.90 | 0.90 | 6.05 | 2.61 |
| 20 | 2.72 | Os 52% | 0.76 | 0.76 | 4.55 | 2.02 |
| 21 | 2.72 | Os 52% | 0.76 | 0.76 | 4.55 | 2.02 |
| 22 | 2.90 | Pd 95% | 1.01 | 1.01 | 8.22 | 3.41 |
| 23 | 2.90 | Pd 94% | 1.01 | 1.01 | 8.22 | 3.41 |
| 24 | 2.93 | Os 76% | 1.24 | 1.24 | 3.99 | 2.16 |
| 25 | 3.20 | Os 85% | 0.68 | 0.68 | 2.81 | 1.39 |
| 26 | 3.21 | Os 85% | 0.68 | 0.68 | 2.81 | 1.39 |
| 27 | 3.24 | Pd 64% | 1.34 | 1.34 | 4.71 | 2.46 |
| 28 | 3.71 | Os 96% | 0.71 | 0.71 | 2.16 | 1.19 |
| 29 | 3.71 | Os 96% | 0.71 | 0.71 | 2.16 | 1.19 |
| 30 | 4.21 | Os 74% | 1.22 | 1.22 | 4.01 | 2.15 |
| 31 | 4.25 | Os 99% | 0.67 | 0.67 | 1.89 | 1.08 |
| 32 | 4.26 | Os 99% | 0.67 | 0.67 | 1.89 | 1.08 |
| 33 | 4.52 | Pd 53% | 1.26 | 1.26 | 4.41 | 2.31 |
| 34 | 4.66 | Os 99% | 0.72 | 0.72 | 1.71 | 1.05 |
| 35 | 4.66 | Os 99% | 0.72 | 0.72 | 1.71 | 1.05 |
| 36 | 4.82 | Os 100% | 0.70 | 0.70 | 1.77 | 1.05 |
| 37 | 4.82 | Os 100% | 0.70 | 0.70 | 1.77 | 1.05 |
| 38 | 4.96 | Os 100% | 0.67 | 0.67 | 1.83 | 1.06 |
| 39 | 4.96 | Os 100% | 0.67 | 0.67 | 1.83 | 1.06 |
| 40 | 5.17 | Os 68% | 1.21 | 1.21 | 4.24 | 2.22 |
| 41 | 5.32 | Os 86% | 0.88 | 0.88 | 3.61 | 1.79 |
| 42 | 5.75 | Os 93% | 0.78 | 0.78 | 3.83 | 1.79 |
| 43 | 5.76 | Pd 58% | 1.37 | 1.37 | 5.10 | 2.61 |
| 44 | 6.27 | Pd 65% | 1.56 | 1.56 | 5.47 | 2.87 |
| 45 | 6.39 | Os 82% | 0.96 | 0.96 | 3.99 | 1.97 |
| 46 | 6.70 | Pd 52% | 1.48 | 1.48 | 5.11 | 2.69 |
| 47 | 6.82 | Os 74% | 1.08 | 1.08 | 4.05 | 2.07 |
| 48 | 6.90 | Os 53% | 1.38 | 1.38 | 4.80 | 2.52 |

Over the whole mesh, with the branches numbered by frequency at each wave vector:

| Branch | Range (THz) | Mean γ | Its standard deviation | Heat capacity at 300 K (k) | Mostly |
| --- | --- | --- | --- | --- | --- |
| 1 | 0.31 to 3.83 | 2.67 | 0.39 | 0.983 | Pd 91% |
| 2 | 0.33 to 3.91 | 2.42 | 0.34 | 0.980 | Pd 72% |
| 3 | 0.54 to 3.96 | 2.34 | 0.31 | 0.979 | Pd 66% |
| 4 | 0.62 to 4.00 | 2.22 | 0.38 | 0.977 | Pd 59% |
| 5 | 0.72 to 4.16 | 2.10 | 0.33 | 0.976 | Os 62% |
| 6 | 0.90 to 4.26 | 2.16 | 0.32 | 0.975 | Os 58% |
| 7 | 0.97 to 4.39 | 2.13 | 0.23 | 0.974 | Os 62% |
| 8 | 1.24 to 4.40 | 2.07 | 0.23 | 0.973 | Os 64% |
| 9 | 1.30 to 4.59 | 2.05 | 0.18 | 0.972 | Os 67% |
| 10 | 1.35 to 4.64 | 2.00 | 0.27 | 0.971 | Os 69% |
| 11 | 1.59 to 4.77 | 2.07 | 0.25 | 0.969 | Os 63% |
| 12 | 1.62 to 4.80 | 2.07 | 0.28 | 0.968 | Os 61% |
| 13 | 1.97 to 4.81 | 2.14 | 0.24 | 0.967 | Os 57% |
| 14 | 1.99 to 4.87 | 2.18 | 0.26 | 0.966 | Os 57% |
| 15 | 2.00 to 4.91 | 2.17 | 0.25 | 0.965 | Os 59% |
| 16 | 2.22 to 5.00 | 2.20 | 0.25 | 0.964 | Os 58% |
| 17 | 2.23 to 5.09 | 2.16 | 0.25 | 0.962 | Os 61% |
| 18 | 2.49 to 5.11 | 2.17 | 0.26 | 0.961 | Os 61% |
| 19 | 2.51 to 5.22 | 2.20 | 0.23 | 0.960 | Os 58% |
| 20 | 2.74 to 5.30 | 2.15 | 0.26 | 0.958 | Os 64% |
| 21 | 2.75 to 5.33 | 2.14 | 0.31 | 0.957 | Os 64% |
| 22 | 2.77 to 5.37 | 2.22 | 0.27 | 0.955 | Os 60% |
| 23 | 2.90 to 5.39 | 2.17 | 0.32 | 0.953 | Os 66% |
| 24 | 2.92 to 5.49 | 2.21 | 0.36 | 0.952 | Os 63% |
| 25 | 3.22 to 5.55 | 2.19 | 0.36 | 0.950 | Os 65% |
| 26 | 3.23 to 5.58 | 2.16 | 0.34 | 0.949 | Os 68% |
| 27 | 3.45 to 5.59 | 2.05 | 0.28 | 0.947 | Os 74% |
| 28 | 3.72 to 5.77 | 2.03 | 0.41 | 0.945 | Os 73% |
| 29 | 3.72 to 5.81 | 2.04 | 0.33 | 0.944 | Os 75% |
| 30 | 4.05 to 5.84 | 1.98 | 0.33 | 0.942 | Os 77% |
| 31 | 4.26 to 5.85 | 1.87 | 0.38 | 0.940 | Os 81% |
| 32 | 4.27 to 5.92 | 1.88 | 0.24 | 0.938 | Os 82% |
| 33 | 4.66 to 5.94 | 1.86 | 0.31 | 0.936 | Os 80% |
| 34 | 4.67 to 5.98 | 1.89 | 0.37 | 0.935 | Os 80% |
| 35 | 4.68 to 6.05 | 1.97 | 0.33 | 0.933 | Os 77% |
| 36 | 4.83 to 6.15 | 1.99 | 0.39 | 0.931 | Os 76% |
| 37 | 4.84 to 6.23 | 2.01 | 0.44 | 0.929 | Os 72% |
| 38 | 4.97 to 6.32 | 2.09 | 0.42 | 0.927 | Os 68% |
| 39 | 4.98 to 6.38 | 2.11 | 0.42 | 0.925 | Os 68% |
| 40 | 5.07 to 6.47 | 2.34 | 0.39 | 0.924 | Os 52% |
| 41 | 5.38 to 6.53 | 2.37 | 0.39 | 0.922 | Os 54% |
| 42 | 5.67 to 6.57 | 2.38 | 0.42 | 0.920 | Os 54% |
| 43 | 5.86 to 6.63 | 2.23 | 0.33 | 0.918 | Os 62% |
| 44 | 6.18 to 6.64 | 2.17 | 0.33 | 0.916 | Os 66% |
| 45 | 6.36 to 6.70 | 2.02 | 0.30 | 0.914 | Os 75% |
| 46 | 6.39 to 6.96 | 2.30 | 0.52 | 0.912 | Os 56% |
| 47 | 6.53 to 7.06 | 2.06 | 0.30 | 0.910 | Os 61% |
| 48 | 6.55 to 7.07 | 2.12 | 0.34 | 0.909 | Os 60% |

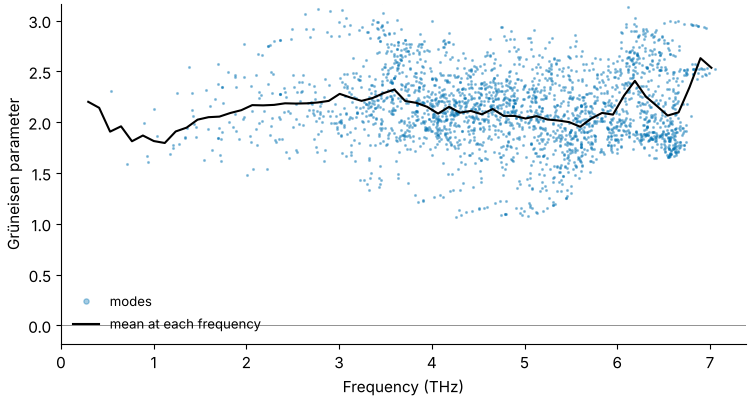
The volume Grüneisen parameters of 2,500 modes of S3 picked at random from the mesh, of which 8 lie outside the plot. A positive one softens as the crystal swells. Modes with a negative one hold 0.0% of the heat capacity at 300 K.

#### Expansion to first order

Warming at a fixed cell builds up a thermal pressure, positive in compression, whose slope with temperature is Σ c·γᵢ/V over the modes, where c is a mode's heat capacity. Letting the cell yield turns that into α = S·Σ c·γ/V. At 300 K, Cv = 2.8456 k per atom and V = 14.238 Å³ per atom, so Cv/V = 2.7592 MPa/K.

| Direction | γ, weighted by heat capacity | Thermal pressure's slope (MPa/K) | α (10⁻⁶/K) |
| --- | --- | --- | --- |
| xx | 2.078 | 5.734 | 5.62 |
| yy | 2.078 | 5.734 | 5.62 |
| zz | 2.252 | 6.213 | 8.63 |
| yz | 0.000 | 0.000 | 0.00 |
| xz | 0.000 | 0.000 | 0.00 |
| xy | 0.000 | 0.000 | 0.00 |

The first three add up to a volume coefficient of 19.9×10⁻⁶/K, and the shears are engineering strains. The tensor's principal values are 5.6, 5.6, 8.6×10⁻⁶/K. Zero-point motion alone swells the static cell by 0.24% in volume. The heat capacity at constant pressure adds T·V·α·C·α, which is 0.0365 k per atom at 300 K.

| T (K) | γ = αBV/Cv | α along a (10⁻⁶/K) | along b | along c | α volume | Volume over the static one (%) | Cp (J/(K mol of atoms)) |
| --- | --- | --- | --- | --- | --- | --- | --- |
| 30 | 2.155 | 0.38 | 0.38 | 0.55 | 1.30 | 0.245 | 1.546 |
| 40 | 2.155 | 0.90 | 0.90 | 1.26 | 3.06 | 0.247 | 3.626 |
| 50 | 2.151 | 1.52 | 1.52 | 2.14 | 5.19 | 0.251 | 6.165 |
| 75 | 2.146 | 2.94 | 2.94 | 4.27 | 10.14 | 0.271 | 12.093 |
| 100 | 2.146 | 3.89 | 3.89 | 5.77 | 13.54 | 0.301 | 16.175 |
| 125 | 2.146 | 4.48 | 4.48 | 6.73 | 15.69 | 0.337 | 18.770 |
| 150 | 2.146 | 4.86 | 4.86 | 7.36 | 17.07 | 0.378 | 20.447 |
| 200 | 2.146 | 5.28 | 5.28 | 8.06 | 18.63 | 0.468 | 22.363 |
| 250 | 2.146 | 5.50 | 5.50 | 8.42 | 19.42 | 0.563 | 23.366 |
| 300 | 2.146 | 5.62 | 5.62 | 8.63 | 19.87 | 0.662 | 23.963 |
| 350 | 2.146 | 5.69 | 5.69 | 8.76 | 20.15 | 0.762 | 24.355 |
| 400 | 2.146 | 5.74 | 5.74 | 8.84 | 20.33 | 0.863 | 24.633 |
| 450 | 2.146 | 5.78 | 5.78 | 8.90 | 20.46 | 0.965 | 24.843 |
| 500 | 2.146 | 5.80 | 5.80 | 8.94 | 20.55 | 1.067 | 25.011 |
| 600 | 2.146 | 5.84 | 5.84 | 9.00 | 20.67 | 1.274 | 25.271 |
| 700 | 2.146 | 5.86 | 5.86 | 9.03 | 20.74 | 1.481 | 25.473 |
| 800 | 2.146 | 5.87 | 5.87 | 9.05 | 20.79 | 1.688 | 25.644 |
| 900 | 2.146 | 5.88 | 5.88 | 9.07 | 20.82 | 1.896 | 25.797 |
| 1000 | 2.146 | 5.88 | 5.88 | 9.08 | 20.85 | 2.105 | 25.938 |

Under 30 K the mesh is too coarse for the few modes that count.

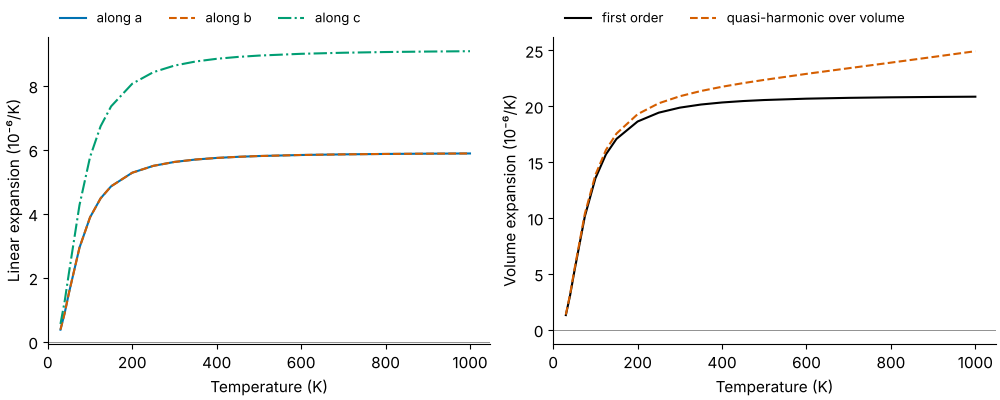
The coefficients of thermal expansion of S3, along the conventional cell's axes to first order (left) and of its volume (right). The quasi-harmonic curve ends where its least free energy leaves the volumes in the fit, or at 1,000 K.

#### The quasi-harmonic approximation over volume

At each of these volumes the cell's shape and the atoms were relaxed in the static potential, and the phonons were calculated again. Energies are in meV per atom, the static one being measured from the static minimum.

| Change (%) | Volume (Å³/atom) | Static energy | Static pressure (GPa) | Lowest mode (THz) | Mean (THz) | Phonons' free energy at 0 K | 300 K | 600 K | 900 K | In the fit |
| --- | --- | --- | --- | --- | --- | --- | --- | --- | --- | --- |
| −3.5 | 13.740 | 17.57 | 11.753 | 0.33 | 5.231 | 32.45 | −14.55 | −140.19 | −305.63 | yes |
| −2.0 | 13.954 | 5.54 | 6.381 | 0.32 | 5.066 | 31.43 | −17.15 | −145.19 | −313.06 | yes |
| −1.0 | 14.096 | 1.35 | 3.083 | 0.31 | 4.958 | 30.76 | −18.90 | −148.54 | −318.04 | yes |
| 0.0 | 14.238 | 0.00 | 0.000 | 0.31 | 4.853 | 30.11 | −20.65 | −151.91 | −323.06 | yes |
| 1.0 | 14.381 | 1.29 | −2.880 | 0.30 | 4.750 | 29.47 | −22.41 | −155.29 | −328.10 | yes |
| 2.0 | 14.523 | 5.06 | −5.566 | 0.30 | 4.649 | 28.84 | −24.17 | −158.68 | −333.16 | yes |
| 3.5 | 14.737 | 14.98 | −9.253 | 0.29 | 4.501 | 27.92 | −26.82 | −163.81 | −340.80 | yes |
| 5.0 | 14.950 | 29.56 | −12.552 | 0.28 | 4.359 | 27.04 | −29.48 | −168.98 | −348.50 | yes |
| 7.0 | 15.235 | 55.37 | −16.386 | 0.27 | 4.176 | 25.90 | −33.08 | −175.97 | −358.93 | yes |
| 9.5 | 15.591 | 96.31 | −20.310 | 0.25 | 3.959 | 24.56 | −37.68 | −184.97 | −372.37 | yes |

The static energy is fitted by a third-order Birch–Murnaghan curve, which gives the calculated pressures within 0.11 GPa, and the phonons' free energy by a parabola, which misses it at 300 K by at most 0.030 meV per atom. Their sum F is least at the equilibrium volume. There B = V·∂²F/∂V², α = (∂s/∂V)/B with s the entropy, and Cp = Cv + T·V·B·α².

| T (K) | Volume (Å³/atom) | B (GPa) | α volume (10⁻⁶/K) | The same to first order | Cp (J/(K mol of atoms)) |
| --- | --- | --- | --- | --- | --- |
| 0 | 14.2723 | 295.3 | 0.0 | 0.0 | 0.000 |
| 50 | 14.2732 | 294.9 | 5.3 | 5.2 | 6.236 |
| 75 | 14.2760 | 294.2 | 10.4 | 10.1 | 12.184 |
| 100 | 14.2806 | 293.3 | 13.9 | 13.5 | 16.261 |
| 125 | 14.2857 | 292.4 | 16.1 | 15.7 | 18.845 |
| 150 | 14.2917 | 291.4 | 17.5 | 17.1 | 20.515 |
| 200 | 14.3051 | 289.3 | 19.3 | 18.6 | 22.421 |
| 250 | 14.3195 | 287.1 | 20.3 | 19.4 | 23.420 |
| 300 | 14.3338 | 285.0 | 20.9 | 19.9 | 24.016 |
| 350 | 14.3491 | 282.8 | 21.4 | 20.1 | 24.411 |
| 400 | 14.3648 | 280.6 | 21.7 | 20.3 | 24.695 |
| 450 | 14.3805 | 278.4 | 22.1 | 20.5 | 24.912 |
| 500 | 14.3963 | 276.2 | 22.4 | 20.5 | 25.090 |
| 600 | 14.4291 | 271.7 | 22.9 | 20.7 | 25.374 |
| 700 | 14.4625 | 267.2 | 23.4 | 20.7 | 25.607 |
| 800 | 14.4967 | 262.7 | 23.9 | 20.8 | 25.818 |
| 900 | 14.5319 | 258.1 | 24.4 | 20.8 | 26.018 |
| 1000 | 14.5675 | 253.5 | 24.9 | 20.8 | 26.215 |

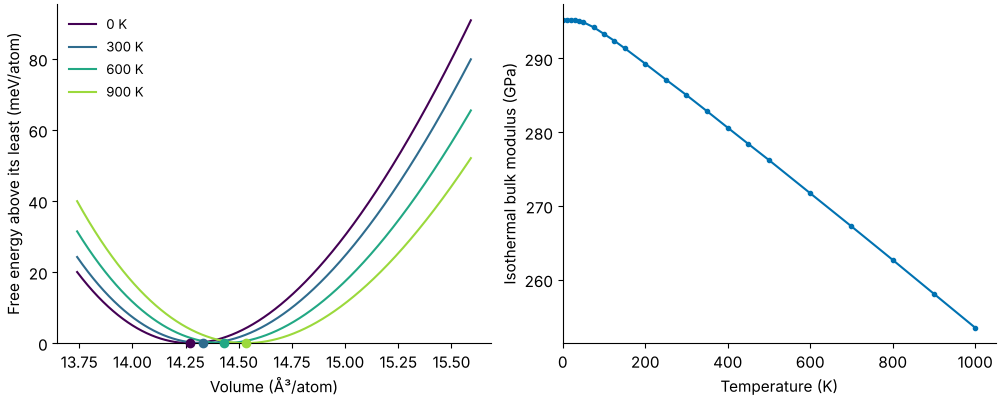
The fitted quasi-harmonic free energy of S3 against volume, each curve measured from its own lowest value, with a dot on each minimum that lies inside the range (left). The bulk modulus is the curvature at the minimum (right).

#### Error bars

The first-order calculation was repeated with a supercell of 1760 atoms, a mesh of 18×18×2 and strains of ±1.0%. Its lowest mode is 0.38 THz. At 300 K the two runs give the following.

| Run | α along a (10⁻⁶/K) | along b | along c | α volume | γ = αBV/Cv | Static B (GPa) | Cp (J/(K mol of atoms)) | Entropy (J/(K mol of atoms)) |
| --- | --- | --- | --- | --- | --- | --- | --- | --- |
| Main | 5.62 | 5.62 | 8.63 | 19.87 | 2.15 | 298.06 | 23.96 | 32.90 |
| Repeated | 5.61 | 5.61 | 8.63 | 19.85 | 2.15 | 298.22 | 23.96 | 32.90 |

The fit over volume was repeated without an outer volume.

| Fit | B (GPa) | α volume (10⁻⁶/K) |
| --- | --- | --- |
| All volumes | 285.03 | 20.89 |
| Without the smallest | 286.01 | 20.77 |
| Without the largest | 285.05 | 20.89 |

| Value | Source | Arithmetic | Change |
| --- | --- | --- | --- |
| Volume expansion, first order (10⁻⁶/K) | supercell, mesh and strain | 19.85 − 19.87 | −0.02 |
| Volume expansion, first order (10⁻⁶/K) | the two theories | 20.89 − 19.87 | 1.02 |
| Volume expansion, quasi-harmonic over volume (10⁻⁶/K) | the two theories | 19.87 − 20.89 | −1.02 |
| Volume expansion, quasi-harmonic over volume (10⁻⁶/K) | the fit's range | 20.77 − 20.89 | −0.12 |
| Grüneisen parameter, αBV/Cv | supercell, mesh and strain | 2.15 − 2.15 | 0.00 |
| Grüneisen parameter, αBV/Cv | the two theories | 1.02 × 0.1080, which is BV/Cv in 10⁶ K | 0.11 |
| Cp (J/(K mol of atoms)) | supercell, mesh and strain | 23.96 − 23.96 | 0.00 |
| Cp (J/(K mol of atoms)) | the expansion's bar | 2 × 1.02/19.87 × 0.30, which is Cp − Cv | 0.03 |
| Vibrational entropy (J/(K mol of atoms)) | supercell, mesh and strain | 32.90 − 32.90 | 0.00 |
| Static bulk modulus (GPa) | supercell, mesh and strain | 298.22 − 298.06 | 0.16 |
| Bulk modulus, quasi-harmonic over volume (GPa) | the fit's range | 286.01 − 285.03 | 0.98 |

A value's bar is the root of the sum of the squares of its changes, and at least one in the last place that is printed.

### The polymorph's values

| At 300 K | Value | Error bar | The bar covers |
| --- | --- | --- | --- |
| Volume expansion, first order (10⁻⁶/K) | 19.9 | ±1.0 | supercell, mesh and strain; the two theories |
| Volume expansion, quasi-harmonic over volume (10⁻⁶/K) | 20.9 | ±1.0 | the two theories; the fit's range |
| Grüneisen parameter, αBV/Cv | 2.15 | ±0.11 | supercell, mesh and strain; the two theories |
| Cp (J/(K mol of atoms)) | 23.96 | ±0.03 | supercell, mesh and strain; the expansion's bar |
| Vibrational entropy (J/(K mol of atoms)) | 32.90 | ±0.01 | supercell, mesh and strain |
| Static bulk modulus (GPa) | 298.1 | ±0.2 | supercell, mesh and strain |
| Bulk modulus, quasi-harmonic over volume (GPa) | 285.0 | ±1.0 | the fit's range |
| Cp (J/(g K)) | 0.151 | ±0.001 | supercell, mesh and strain; the expansion's bar |
| Debye temperature of the hot limit, from the mean square frequency (K) | 310 | not calculated | nothing |

The linear expansion of S3 at 300 K, to first order and in 10⁻⁶/K, is:

| Run | Along a | Along b | Along c | Least principal value | Middle | Greatest |
| --- | --- | --- | --- | --- | --- | --- |
| Main | 5.6 | 5.6 | 8.6 | 5.6 | 5.6 | 8.6 |
| Repeated with other settings | 5.6 | 5.6 | 8.6 | 5.6 | 5.6 | 8.6 |

No bar covers anharmonicity beyond the quasi-harmonic level or the functional's error. Values above room temperature assume that the phase survives. The electrons' heat capacity is left out.

## Thermal conductivity of the lattice of polymorph S3

The phonons here are calculated in the learned interatomic potential that was used for the structure search.

Phonons carry heat in two ways. Each mode travels as a particle until it is scattered, which gives κ = Σ c·v·v·τ/V from its heat capacity c, group velocity v and lifetime τ. Where branches lie closer together than their widths, heat also passes between them like a wave. That second part, the coherence, comes from the terms of the Green–Kubo formula that join two different branches at one wave vector, each weighted by a Lorentzian of their difference in frequency with the sum of their widths. It is negligible in simple crystals, but its share grows with temperature, and it can dominate in large or soft cells. Both need the modes' widths, and so the cubic part of the energy.

### Polymorph S3

The structure (16 atoms in the primitive cell) is at rest in the potential, and its harmonic constants come from a supercell of 2928 atoms.

#### How anharmonic it is

Six supercells were drawn at each temperature from the harmonic phonons' own distribution of displacements, with zero-point motion and without modes under 0.3 THz. The measure is the rms of the force that the harmonic constants miss, over the rms of the whole force. The test's supercell is smaller than the phonons', and has harmonic constants of its own. Perturbation theory is taken here to be rough where that passes 0.4.

| T (K) | All atoms | Pd | Os |
| --- | --- | --- | --- |
| 100 | 0.087 | 0.112 | 0.077 |
| 300 | 0.135 | 0.174 | 0.120 |
| 600 | 0.196 | 0.252 | 0.173 |

#### Third-order force constants

Each atom of the primitive cell was moved by ±0.03 Å along each axis, together with each atom within 5.39 Å of it, in a supercell of 336 atoms. That took 28,800 supercells. From the force F on a third atom, Φ = −[F(+,+) − F(+,−) − F(−,+) + F(−,−)]/(4h²), where h is the step. The constants were kept for the 20,176 ordered sets of three atoms, the first in the primitive cell, that all lie within that range of one another. They should not depend on the order of the three, and averaging over the orders changed them by 0.92%. They should also sum to zero over any one atom, since moving the whole crystal costs nothing. The cut-off breaks that rule slightly, and restoring it changed them by 2.83%.

#### Widths

A mode decays into two others, or merges with one, at a rate given by the golden rule, and its width is that rate over 2π. The sum runs over a mesh of 768 wave vectors, of which 81 are distinct, with tetrahedra for the conservation of energy. Natural isotopes add a width that doesn't depend on temperature. Widths here are full widths in THz, and a lifetime is τ = 1/(2π × width). These are the optical modes at Γ. The rule fails for a mode that is wider than its frequency, and overstates the isotopes' width in a flat branch. Modes within 0.005 THz, as those are that symmetry makes equal, share their mean width.

| Mode | THz | Width at 100 K | 300 K | 600 K | From isotopes | Lifetime at 300 K (ps) |
| --- | --- | --- | --- | --- | --- | --- |
| 4 | 0.71 | 0.0015 | 0.0061 | 0.0125 | 0.0000 | 26.2 |
| 5 | 0.71 | 0.0015 | 0.0061 | 0.0125 | 0.0000 | 26.2 |
| 6 | 0.76 | 0.0009 | 0.0037 | 0.0076 | 0.0000 | 43.5 |
| 7 | 0.76 | 0.0009 | 0.0037 | 0.0076 | 0.0000 | 43.5 |
| 8 | 1.39 | 0.0041 | 0.0165 | 0.0341 | 0.0000 | 9.62 |
| 9 | 1.39 | 0.0041 | 0.0165 | 0.0341 | 0.0000 | 9.62 |
| 10 | 1.48 | 0.0022 | 0.0095 | 0.0197 | 0.0000 | 16.7 |
| 11 | 1.48 | 0.0022 | 0.0095 | 0.0197 | 0.0000 | 16.7 |
| 12 | 1.51 | 0.0013 | 0.0060 | 0.0124 | 0.0000 | 26.6 |
| 13 | 1.69 | 0.0018 | 0.0079 | 0.0165 | 0.0000 | 20.0 |
| 14 | 2.05 | 0.0063 | 0.0257 | 0.0531 | 0.0001 | 6.17 |
| 15 | 2.05 | 0.0063 | 0.0257 | 0.0531 | 0.0001 | 6.17 |
| 16 | 2.12 | 0.0042 | 0.0176 | 0.0365 | 0.0001 | 9.00 |
| 17 | 2.12 | 0.0042 | 0.0176 | 0.0365 | 0.0001 | 9.00 |
| 18 | 2.51 | 0.0070 | 0.0283 | 0.0585 | 0.0002 | 5.58 |
| 19 | 2.51 | 0.0070 | 0.0283 | 0.0585 | 0.0002 | 5.58 |
| 20 | 2.72 | 0.0049 | 0.0202 | 0.0418 | 0.0002 | 7.79 |
| 21 | 2.72 | 0.0049 | 0.0202 | 0.0418 | 0.0002 | 7.79 |
| 22 | 2.90 | 0.0080 | 0.0316 | 0.0651 | 0.0005 | 4.95 |
| 23 | 2.90 | 0.0080 | 0.0316 | 0.0651 | 0.0005 | 4.95 |
| 24 | 2.93 | 0.0052 | 0.0212 | 0.0437 | 0.0002 | 7.45 |
| 25 | 3.20 | 0.0033 | 0.0132 | 0.0272 | 0.0002 | 11.9 |
| 26 | 3.20 | 0.0033 | 0.0132 | 0.0272 | 0.0002 | 11.9 |
| 27 | 3.24 | 0.0055 | 0.0210 | 0.0430 | 0.0007 | 7.35 |
| 28 | 3.71 | 0.0020 | 0.0076 | 0.0156 | 0.0004 | 19.8 |
| 29 | 3.71 | 0.0020 | 0.0076 | 0.0156 | 0.0004 | 19.8 |
| 30 | 4.21 | 0.0018 | 0.0055 | 0.0110 | 0.0012 | 24.0 |
| 31 | 4.26 | 0.0014 | 0.0049 | 0.0100 | 0.0006 | 28.9 |
| 32 | 4.26 | 0.0014 | 0.0049 | 0.0100 | 0.0006 | 28.9 |
| 33 | 4.52 | 0.0027 | 0.0078 | 0.0155 | 0.0015 | 17.0 |
| 34 | 4.66 | 0.0013 | 0.0044 | 0.0089 | 0.0006 | 32.0 |
| 35 | 4.66 | 0.0013 | 0.0044 | 0.0089 | 0.0006 | 32.0 |
| 36 | 4.82 | 0.0012 | 0.0040 | 0.0082 | 0.0008 | 32.9 |
| 37 | 4.82 | 0.0012 | 0.0040 | 0.0082 | 0.0008 | 32.9 |
| 38 | 4.96 | 0.0009 | 0.0028 | 0.0057 | 0.0008 | 43.5 |
| 39 | 4.96 | 0.0009 | 0.0028 | 0.0057 | 0.0008 | 43.5 |
| 40 | 5.17 | 0.0059 | 0.0160 | 0.0317 | 0.0013 | 9.18 |
| 41 | 5.32 | 0.0031 | 0.0085 | 0.0169 | 0.0008 | 17.0 |
| 42 | 5.75 | 0.0045 | 0.0120 | 0.0237 | 0.0011 | 12.2 |
| 43 | 5.76 | 0.0097 | 0.0259 | 0.0511 | 0.0024 | 5.62 |
| 44 | 6.27 | 0.0150 | 0.0392 | 0.0774 | 0.0048 | 3.62 |
| 45 | 6.39 | 0.0084 | 0.0221 | 0.0436 | 0.0043 | 6.02 |
| 46 | 6.70 | 0.0182 | 0.0468 | 0.0922 | 0.0011 | 3.32 |
| 47 | 6.82 | 0.0141 | 0.0362 | 0.0711 | 0.0009 | 4.30 |
| 48 | 6.90 | 0.0202 | 0.0516 | 0.1014 | 0.0003 | 3.07 |

Over the whole mesh at 300 K, with the branches numbered by frequency and the means weighted by heat capacity:

| Branch | Mean THz | Heat capacity (kJ/(m³ K)) | Mean speed (km/s) | Mean width (THz) | Particle conductivity (mW/(m K)) |
| --- | --- | --- | --- | --- | --- |
| 1 | 2.74 | 59.5 | 1.309 | 0.0318 | 321.5 |
| 2 | 2.99 | 59.3 | 1.271 | 0.0260 | 404.7 |
| 3 | 3.10 | 59.2 | 1.151 | 0.0254 | 380.5 |
| 4 | 3.22 | 59.2 | 1.190 | 0.0217 | 390.7 |
| 5 | 3.33 | 59.1 | 1.230 | 0.0170 | 414.1 |
| 6 | 3.39 | 59.1 | 1.242 | 0.0176 | 366.9 |
| 7 | 3.46 | 59.0 | 1.264 | 0.0175 | 433.0 |
| 8 | 3.55 | 58.9 | 1.151 | 0.0152 | 380.2 |
| 9 | 3.62 | 58.9 | 1.295 | 0.0146 | 504.7 |
| 10 | 3.68 | 58.8 | 1.116 | 0.0139 | 468.9 |
| 11 | 3.77 | 58.7 | 1.214 | 0.0143 | 419.7 |
| 12 | 3.85 | 58.7 | 1.154 | 0.0143 | 375.2 |
| 13 | 3.92 | 58.6 | 1.168 | 0.0147 | 360.6 |
| 14 | 3.99 | 58.5 | 1.172 | 0.0138 | 381.4 |
| 15 | 4.06 | 58.5 | 1.104 | 0.0142 | 383.0 |
| 16 | 4.13 | 58.4 | 1.190 | 0.0136 | 469.9 |
| 17 | 4.21 | 58.3 | 1.129 | 0.0125 | 434.4 |
| 18 | 4.28 | 58.3 | 1.103 | 0.0129 | 399.5 |
| 19 | 4.36 | 58.2 | 1.085 | 0.0135 | 379.3 |
| 20 | 4.46 | 58.1 | 1.088 | 0.0107 | 559.9 |
| 21 | 4.54 | 58.0 | 1.119 | 0.0113 | 480.0 |
| 22 | 4.64 | 57.9 | 1.093 | 0.0122 | 473.8 |
| 23 | 4.71 | 57.8 | 1.113 | 0.0108 | 485.7 |
| 24 | 4.80 | 57.7 | 1.091 | 0.0119 | 461.7 |
| 25 | 4.89 | 57.6 | 1.043 | 0.0106 | 439.8 |
| 26 | 4.96 | 57.5 | 1.119 | 0.0109 | 523.9 |
| 27 | 5.05 | 57.4 | 1.070 | 0.0094 | 506.6 |
| 28 | 5.13 | 57.3 | 1.002 | 0.0115 | 419.7 |
| 29 | 5.22 | 57.2 | 1.026 | 0.0113 | 501.3 |
| 30 | 5.32 | 57.1 | 0.931 | 0.0103 | 467.8 |
| 31 | 5.39 | 57.0 | 0.791 | 0.0122 | 308.8 |
| 32 | 5.47 | 56.9 | 0.812 | 0.0113 | 298.4 |
| 33 | 5.56 | 56.7 | 0.762 | 0.0146 | 245.9 |
| 34 | 5.63 | 56.7 | 0.707 | 0.0157 | 205.0 |
| 35 | 5.72 | 56.5 | 0.732 | 0.0194 | 212.4 |
| 36 | 5.81 | 56.4 | 0.785 | 0.0244 | 161.9 |
| 37 | 5.89 | 56.3 | 0.724 | 0.0298 | 156.7 |
| 38 | 5.98 | 56.2 | 0.755 | 0.0337 | 136.7 |
| 39 | 6.05 | 56.1 | 0.703 | 0.0429 | 143.2 |
| 40 | 6.12 | 56.0 | 0.769 | 0.0497 | 109.9 |
| 41 | 6.20 | 55.9 | 0.705 | 0.0529 | 64.4 |
| 42 | 6.28 | 55.7 | 0.571 | 0.0533 | 35.0 |
| 43 | 6.36 | 55.6 | 0.586 | 0.0574 | 31.6 |
| 44 | 6.43 | 55.5 | 0.413 | 0.0405 | 17.9 |
| 45 | 6.51 | 55.4 | 0.364 | 0.0370 | 16.9 |
| 46 | 6.60 | 55.3 | 0.543 | 0.0557 | 22.1 |
| 47 | 6.69 | 55.1 | 0.424 | 0.0489 | 13.5 |
| 48 | 6.71 | 55.1 | 0.466 | 0.0496 | 17.0 |

The heat capacity comes to 2.76 MJ/(m³ K), and the last column to 15.2 W/(m K). The mean mode moves at 0.96 km/s and has a width of 0.023 THz, against a mean spacing between branches of 7.07/48 = 0.15 THz. Weighted by the particle conductivity, the median speed is 1.60 km/s, the median lifetime 15 ps and the median mean free path 24 nm.

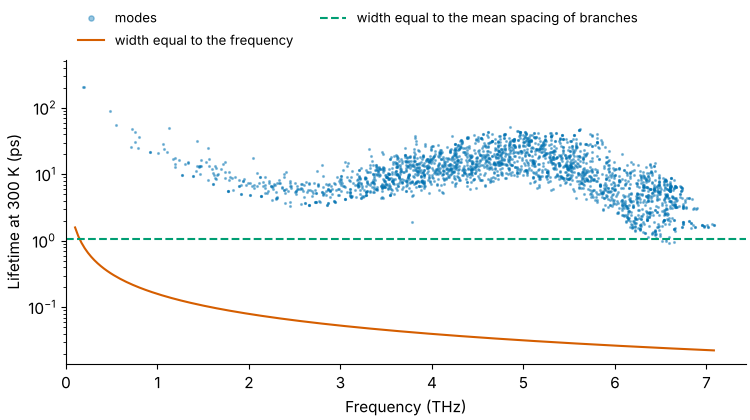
The lifetimes at 300 K of 2,500 modes of S3, picked at random from the mesh's distinct wave vectors. Modes below the dashed line overlap their neighbours, as do some above it where branches crowd. Below the solid line a mode would hardly oscillate, and none of those drawn lies there.

#### The conductivity

Conductivities are in W/(m K). x, y and z are the Cartesian axes in which the conventional cell's unit vectors are a = (1.000, 0.000, 0.000), b = (−0.500, 0.866, 0.000), c = (0.000, 0.000, 1.000).

| T (K) | xx | yy | zz | yz | xz | xy | Mean as particles | Mean between branches | Mean in total | Width ÷ frequency, capped at 100%, mean by heat capacity |
| --- | --- | --- | --- | --- | --- | --- | --- | --- | --- | --- |
| 50 | 82.120 | 82.120 | 30.364 | 0.000 | 0.000 | 0.000 | 64.823 | 0.045 | 64.868 | 0.0% |
| 100 | 45.975 | 45.975 | 14.226 | 0.000 | 0.000 | 0.000 | 35.236 | 0.156 | 35.392 | 0.1% |
| 150 | 34.845 | 34.845 | 10.553 | 0.000 | 0.000 | 0.000 | 26.516 | 0.232 | 26.748 | 0.2% |
| 200 | 28.084 | 28.084 | 8.505 | 0.000 | 0.000 | 0.000 | 21.273 | 0.284 | 21.558 | 0.3% |
| 300 | 20.197 | 20.197 | 6.227 | 0.000 | 0.000 | 0.000 | 15.186 | 0.355 | 15.541 | 0.4% |
| 400 | 15.777 | 15.777 | 5.000 | 0.000 | 0.000 | 0.000 | 11.782 | 0.403 | 12.185 | 0.6% |
| 500 | 12.964 | 12.964 | 4.239 | 0.000 | 0.000 | 0.000 | 9.618 | 0.438 | 10.056 | 0.7% |
| 600 | 11.020 | 11.020 | 3.724 | 0.000 | 0.000 | 0.000 | 8.123 | 0.466 | 8.588 | 0.9% |
| 750 | 9.020 | 9.020 | 3.205 | 0.000 | 0.000 | 0.000 | 6.585 | 0.497 | 7.082 | 1.1% |
| 900 | 7.655 | 7.655 | 2.856 | 0.000 | 0.000 | 0.000 | 5.536 | 0.519 | 6.056 | 1.3% |

At 300 K the principal values are 6.23, 20.2 and 20.2, and the terms between branches give 2% of the mean. From 300 to 600 K the mean goes as T to the power −0.86, where particles with a classical heat capacity would give −1. The value at 50 K hangs on few modes, and is the least sure.

With the heat capacity C, the mean conductivity gives the diffusivity κ/C, which sets how fast a change of temperature spreads, and the effusivity √(κC), which sets how much heat a surface takes up.

| T (K) | κ (W/(m K)) | C (MJ/(m³ K)) | Diffusivity (mm²/s) | Effusivity (W √s/(m² K)) |
| --- | --- | --- | --- | --- |
| 100 | 35.4 | 1.88 | 18.8 | 8160 |
| 300 | 15.5 | 2.76 | 5.63 | 6550 |
| 600 | 8.59 | 2.87 | 2.99 | 4960 |

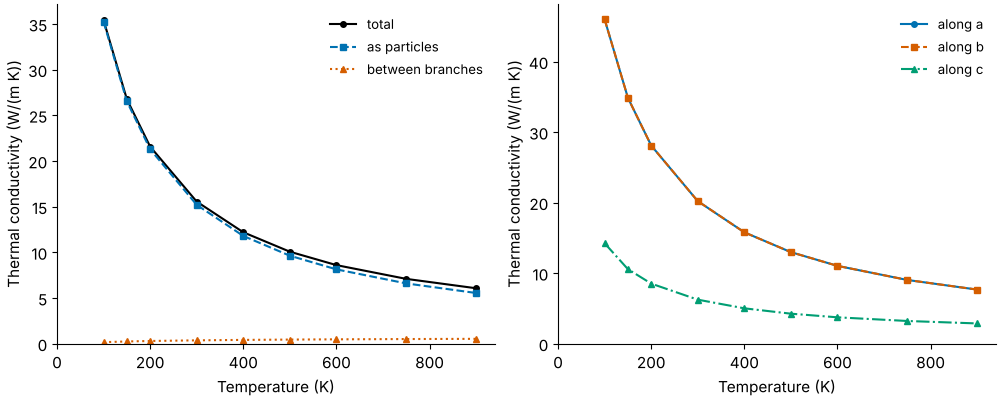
The lattice's thermal conductivity of S3, from the first run (on a mesh, with Lorentzian lines), as the mean over directions with its two parts (left), and in total along the conventional cell's axes (right).

#### Which phonons carry it

| Frequency (THz) | Particle conductivity at 300 K (mW/(m K)) |
| --- | --- |
| 0.00 to 0.35 | 55.7 |
| 0.35 to 0.71 | 103.3 |
| 0.71 to 1.06 | 345.6 |
| 1.06 to 1.42 | 305.3 |
| 1.42 to 1.77 | 660.8 |
| 1.77 to 2.12 | 325.2 |
| 2.12 to 2.48 | 466.4 |
| 2.48 to 2.83 | 513.5 |
| 2.83 to 3.19 | 727.7 |
| 3.19 to 3.54 | 1043.6 |
| 3.54 to 3.90 | 1489.8 |
| 3.90 to 4.25 | 1873.0 |
| 4.25 to 4.60 | 1877.4 |
| 4.60 to 4.96 | 1896.8 |
| 4.96 to 5.31 | 1708.1 |
| 5.31 to 5.67 | 1011.1 |
| 5.67 to 6.02 | 524.2 |
| 6.02 to 6.37 | 162.2 |
| 6.37 to 6.73 | 82.1 |
| 6.73 to 7.08 | 13.8 |

| Mean free path up to (nm) | Share of the particle conductivity |
| --- | --- |
| 1.9 | 0.5% |
| 3.9 | 1.3% |
| 7.7 | 6.0% |
| 15 | 28.1% |
| 31 | 64.2% |
| 62 | 92.7% |
| 124 | 97.5% |
| 247 | 99.0% |

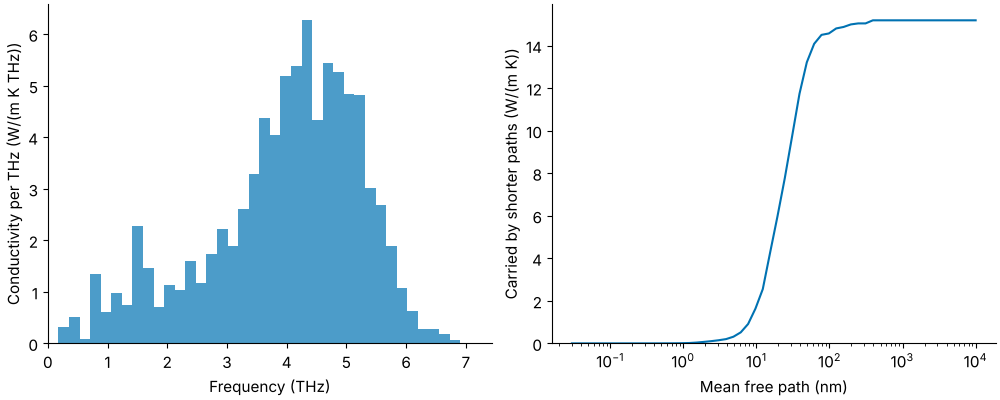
Which phonons of S3 carry the particle part of the conductivity at 300 K, by frequency (left) and accumulated over mean free path (right). Half of it comes from under 4.2 THz, and half from paths shorter than 24 nm.

Walls a distance L apart add a rate of about v/L to each mode. This is the mean conductivity with them, taking the terms between branches as unchanged, beside that of an isotopically pure crystal.

| T (K) | Large crystal | L = 10 nm | L = 30 nm | L = 100 nm | L = 1,000 nm | No isotopes |
| --- | --- | --- | --- | --- | --- | --- |
| 100 | 35.4 | 5.05 | 10.9 | 19.7 | 31.9 | 45.2 |
| 300 | 15.5 | 5.17 | 8.77 | 12.3 | 15.1 | 17.4 |
| 600 | 8.59 | 4.16 | 6.07 | 7.54 | 8.46 | 9.10 |

#### Convergence

At 300 K, as means over directions in W/(m K):

| Run | Wave vectors | Range of the constants (Å) | As particles | Between branches | Total |
| --- | --- | --- | --- | --- | --- |
| Main | 768 | 5.39 | 15.186 | 0.355 | 15.541 |
| Coarser mesh | 432 | 5.39 | 15.194 | 0.377 | 15.571 |
| Coarser mesh and shorter range | 432 | 4.42 | 17.842 | 0.363 | 18.204 |

The runs' differences give an error bar on the mean at 300 K. Where the finer mesh gives more, what a mesh misses is taken to go as its spacing.

| Source | Arithmetic | Change (W/(m K)) |
| --- | --- | --- |
| Mesh | 15.571 − 15.541 | 0.030 |
| Range of the constants | 18.204 − 15.571 | 2.633 |

The root of the sum of their squares is 2.633 W/(m K).

A finite mesh misses the longest sound waves, and relaxation times treat collisions that keep the crystal momentum as if they resisted the flow. Both tend to make the value too low, and leaving out four-phonon scattering and defects makes it too high.

### The polymorph's values

At 300 K the mean is 16 ± 3 W/(m K). That bar is the mean's alone, and covers the mesh and the range of the third-order constants, but those constants weren't tested against DFT for S3. It doesn't cover the harmonic supercell's size, four-phonon scattering, the shift of frequencies with temperature or defects, which may matter more.

At 300 K S3 conducts 20.2, 20.2 and 6.23 W/(m K) along its conventional axes a, b and c. Half of its particle part comes from mean free paths under 24 nm, and grains of 30 nm would bring the mean down to 8.77 W/(m K).

In S3 a shorter range for the third-order constants changes the value by 17%, so it isn't converged in that range. This is the lattice's part alone. If it is a metal, as in the DFT that relaxed it, the electrons carry heat too and scatter the phonons, and both are left out. The values are for a perfect crystal, and assume that the phase survives at each temperature.

The mesh misses the longest sound waves, which its part of the bar doesn't cover. In other structures that left the conductivity too low as a rule, most of all when cold.

## Inelastic neutron scattering of polymorph S3

The phonons here are calculated in the learned interatomic potential that was used for the structure search.

A neutron that creates a phonon loses that phonon's energy, so the scattering at each momentum transfer Q maps the spectrum. For one mode of angular frequency ω and eigenvector e, the strength is |Σ b·exp(−Q·U·Q/2)·(Q·e)/√m|²·(n + 1)·ħ/(2ω). Σ runs over the primitive cell's N atoms, b is the natural element's coherent scattering length in pymatgen's table, U the atom's mean square displacement, m its mass and n the mode's occupation. The dynamical matrix is taken at Q with the atoms' positions in its phases, so e already holds the phase factor through which the atoms interfere. S(Q, E) is the sum of the strengths in an energy bin, averaged over the directions of Q, and divided by N and by the bin's width. Modes under 0.1 THz are left out.

### Polymorph S3

The phonons are the learned potential's, from a supercell of 2928 atoms. In each of 40 shells of Q, 0.25 1/Å thick, 100 vectors were drawn at random. The table gives S(Q, E) in thousandths of fm² per meV and atom, averaged over ranges of Q in 1/Å. Empty rows are skipped. Below the optical modes the scattering comes from few of the vectors, and is the least sure. Warming fills the low modes, but its thermal factor also weakens every one-phonon line, so the warm spectrum can lie under the cold one at high energies.

| Energy (meV) | 20 K, Q 0 to 2 | 20 K, Q 2 to 4 | 20 K, Q 4 to 6 | 20 K, Q 6 to 8 | 20 K, Q 8 to 10 | 300 K, Q 2 to 10 |
| --- | --- | --- | --- | --- | --- | --- |
| 0.0 to 0.8 | 0.0 | 0.0 | 0.0 | 0.0 | 0.0 | 0.0 |
| 0.8 to 1.5 | 0.0 | 0.0 | 0.0 | 2.7 | 2.8 | 13.7 |
| 1.5 to 2.3 | 0.1 | 3.9 | 0.0 | 3.3 | 47.6 | 112.5 |
| 2.3 to 3.0 | 0.0 | 0.9 | 0.6 | 7.1 | 17.3 | 44.7 |
| 3.0 to 3.8 | 0.1 | 1.2 | 8.0 | 3.9 | 22.5 | 52.5 |
| 3.8 to 4.6 | 0.0 | 2.0 | 6.4 | 9.1 | 32.5 | 66.9 |
| 4.6 to 5.3 | 0.1 | 7.2 | 7.2 | 9.8 | 53.1 | 92.2 |
| 5.3 to 6.1 | 0.1 | 7.0 | 15.6 | 12.8 | 51.6 | 90.8 |
| 6.1 to 6.8 | 0.1 | 5.9 | 17.8 | 16.4 | 28.5 | 67.7 |
| 6.8 to 7.6 | 0.1 | 6.1 | 16.8 | 22.9 | 62.9 | 96.5 |
| 7.6 to 8.4 | 0.2 | 6.6 | 17.0 | 21.5 | 57.6 | 83.0 |
| 8.4 to 9.1 | 0.2 | 7.4 | 24.7 | 44.5 | 40.4 | 89.2 |
| 9.1 to 9.9 | 0.1 | 7.6 | 24.3 | 57.1 | 67.1 | 110.0 |
| 9.9 to 10.6 | 0.2 | 9.0 | 35.2 | 49.6 | 61.0 | 103.6 |
| 10.6 to 11.4 | 0.2 | 12.4 | 34.9 | 58.7 | 98.1 | 127.3 |
| 11.4 to 12.2 | 0.3 | 14.7 | 38.7 | 57.1 | 100.8 | 125.8 |
| 12.2 to 12.9 | 0.2 | 15.2 | 39.2 | 76.3 | 119.9 | 141.8 |
| 12.9 to 13.7 | 0.3 | 23.2 | 58.6 | 94.8 | 157.8 | 182.2 |
| 13.7 to 14.5 | 0.5 | 28.0 | 68.6 | 130.5 | 215.6 | 233.0 |
| 14.5 to 15.2 | 0.9 | 37.3 | 98.5 | 187.8 | 255.6 | 295.0 |
| 15.2 to 16.0 | 0.9 | 36.4 | 89.1 | 188.2 | 279.8 | 292.5 |
| 16.0 to 16.7 | 1.1 | 39.2 | 114.6 | 206.1 | 309.9 | 320.1 |
| 16.7 to 17.5 | 1.2 | 35.3 | 105.9 | 211.3 | 274.9 | 291.9 |
| 17.5 to 18.3 | 1.3 | 36.4 | 90.3 | 204.3 | 292.4 | 281.1 |
| 18.3 to 19.0 | 1.6 | 35.9 | 92.4 | 197.3 | 280.6 | 266.9 |
| 19.0 to 19.8 | 1.9 | 31.5 | 95.8 | 162.3 | 264.2 | 237.1 |
| 19.8 to 20.5 | 2.3 | 31.3 | 85.8 | 150.9 | 271.5 | 226.4 |
| 20.5 to 21.3 | 3.2 | 29.0 | 90.0 | 157.0 | 251.1 | 216.5 |
| 21.3 to 22.1 | 4.0 | 30.3 | 74.3 | 133.0 | 220.7 | 184.2 |
| 22.1 to 22.8 | 4.0 | 30.7 | 85.4 | 151.5 | 253.1 | 205.1 |
| 22.8 to 23.6 | 5.1 | 31.0 | 83.3 | 141.8 | 248.3 | 195.0 |
| 23.6 to 24.3 | 4.7 | 18.6 | 52.1 | 116.5 | 149.8 | 127.3 |
| 24.3 to 25.1 | 6.3 | 22.8 | 55.9 | 117.8 | 215.4 | 151.7 |
| 25.1 to 25.9 | 7.7 | 23.9 | 48.8 | 105.1 | 192.9 | 132.7 |
| 25.9 to 26.6 | 10.3 | 28.7 | 76.3 | 162.9 | 256.2 | 185.8 |
| 26.6 to 27.4 | 11.2 | 26.2 | 77.3 | 146.3 | 270.4 | 182.1 |
| 27.4 to 28.1 | 5.4 | 10.6 | 26.3 | 63.5 | 127.4 | 78.0 |
| 28.1 to 28.9 | 1.4 | 2.6 | 6.3 | 12.4 | 21.8 | 13.9 |
| 28.9 to 29.7 | 0.3 | 0.7 | 1.3 | 2.0 | 6.2 | 3.2 |

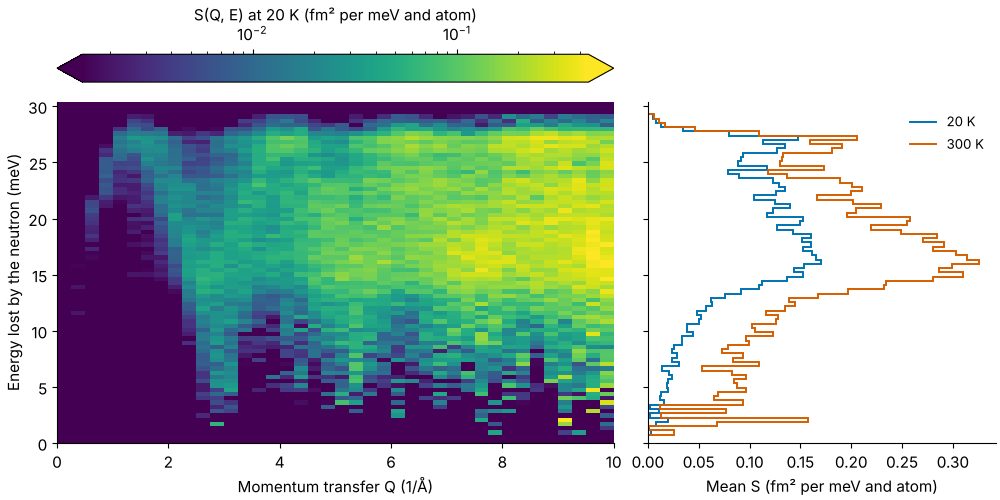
The coherent one-phonon scattering by a powder of S3 at 20 K (left, on a logarithmic scale), and its mean over Q from 2 to 10 1/Å at two temperatures (right). The speckle comes from sampling 100 vectors in each shell of Q.

These are the peaks of the mean spectrum at 20 K. A peak is a bin, 0.38 meV wide, that stands over three combined standard errors above the dip between it and any higher one. The search starts after the first bin that lies wholly above 0.1 THz, and at most the ten highest are listed.

| Energy (meV) | THz | S (fm² per meV and atom) | Standard error of S over ten batches of directions |
| --- | --- | --- | --- |
| 16.2 | 3.91 | 0.1700 | ±0.0062 |
| 22.6 | 5.47 | 0.1346 | ±0.0045 |
| 24.5 | 5.93 | 0.1170 | ±0.0063 |
| 26.4 | 6.39 | 0.1349 | ±0.0015 |
| 27.2 | 6.57 | 0.1472 | ±0.0041 |

### Limits

The bars cover the sampling alone. Incoherent scattering, absorption, scattering by several phonons and the modes' widths are left out, as is which Q and E an instrument can reach.

## Powder patterns and thermal motion of polymorph S3

DFT here is VASP in r²SCAN+rVV10.

The phonons here are calculated in the learned interatomic potential that was used for the structure search.

A powder pattern is how a laboratory would recognise the phase. The lines' places follow from the cell by Bragg's law, λ = 2d sin θ, and their strengths from the structure factor F = Σ f·exp(−2π² g·U·g)·exp(2πi g·r), summed over the atoms. Here g is the reciprocal vector of length 1/d, r an atom's place, U its tensor of mean square displacements, and f its scattering strength. For X-rays f starts at the atomic number and falls with sin θ/λ, and for neutrons it's a fixed length, which doesn't grow with the atomic number. Both come from standard tables for neutral, natural atoms. The wavelength is set to λ = 1.5406 Å (copper Kα₁) throughout.

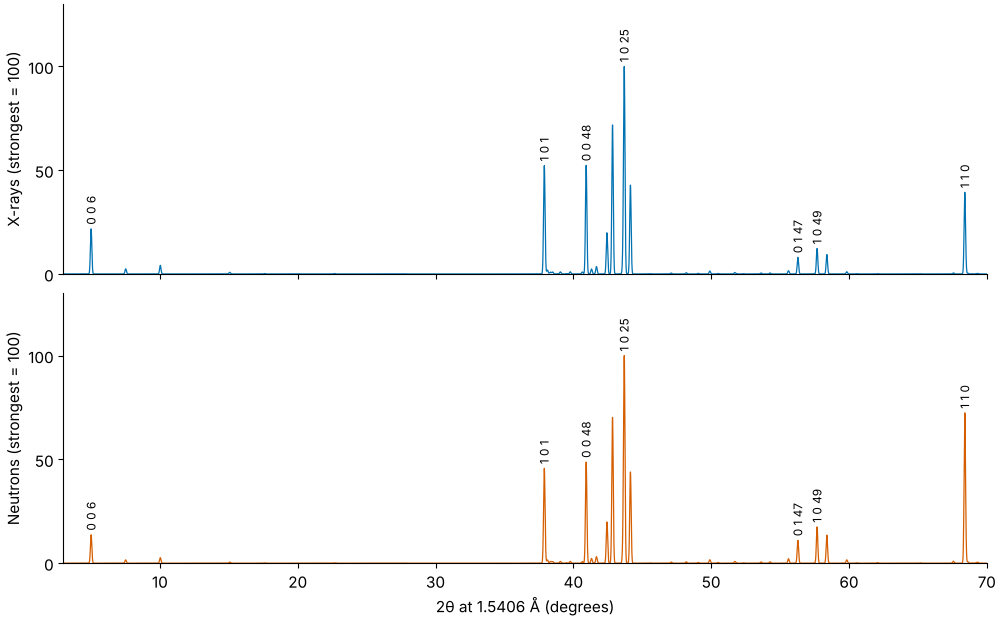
The calculated powder pattern of S3, for X-rays (top) and neutrons (bottom). Lines are given a full width of 0.12°, and some strong peaks are labelled, in the conventional cell of S3, by the reflection that adds the most at their top.

### Polymorph S3

DFT's static cell, in R-3m, has a = 2.736, b = 2.736 and c = 105.447 Å, with α = 90.0°, β = 90.0° and γ = 120.0°. The thermal strain comes from the learned potential's phonons in twelve strained cells. To first order it is the elastic compliance times Σ E·γ/V, where E is a mode's energy with its zero-point part, γ its Grüneisen tensor and V the volume. At 300 K that gives 0.19%, 0.19% and 0.29% along a, b and c. The cell then has a = 2.741, b = 2.741 and c = 105.751 Å, with α = 90.0°, β = 90.0° and γ = 120.0°, which is 0.7% larger in volume. The fractional coordinates are left as DFT's.

#### Thermal motion

An atom of mass m has U = Σ E·e·e*/(m·ω²), averaged over the mesh's wave vectors and summed over the branches, where E is a mode's energy with its zero-point part and e the atom's part of its eigenvector. These come from the learned potential's harmonic phonons, on a mesh of 24×24×2. A finite mesh misses a little of the longest waves' motion. At 300 K the distinct sites have the following, in Å², with B = 8π²U for the mean.

| Element and Wyckoff letter | x | y | z | Least U | Middle | Greatest | Mean U | B |
| --- | --- | --- | --- | --- | --- | --- | --- | --- |
| Pd c | 0.3333 | 0.6667 | 0.9893 | 0.0046 | 0.0048 | 0.0048 | 0.0048 | 0.38 |
| Pd c | 0.3333 | 0.6667 | 0.9461 | 0.0034 | 0.0038 | 0.0038 | 0.0037 | 0.29 |
| Pd c | 0.0000 | 0.0000 | 0.9678 | 0.0044 | 0.0049 | 0.0049 | 0.0048 | 0.38 |
| Os c | 0.3333 | 0.6667 | 0.8231 | 0.0017 | 0.0017 | 0.0018 | 0.0018 | 0.14 |
| Os c | 0.0000 | 0.0000 | 0.7616 | 0.0018 | 0.0018 | 0.0020 | 0.0018 | 0.14 |
| Os c | 0.3333 | 0.6667 | 0.7821 | 0.0018 | 0.0018 | 0.0019 | 0.0019 | 0.15 |
| Os c | 0.0000 | 0.0000 | 0.8027 | 0.0018 | 0.0018 | 0.0019 | 0.0018 | 0.14 |
| Os c | 0.0000 | 0.0000 | 0.9251 | 0.0022 | 0.0023 | 0.0023 | 0.0023 | 0.18 |

| T (K) | Mean U of Pd | Mean U of Os |
| --- | --- | --- |
| 0 | 0.0012 | 0.0006 |
| 100 | 0.0018 | 0.0008 |
| 200 | 0.0030 | 0.0013 |
| 300 | 0.0044 | 0.0019 |
| 400 | 0.0058 | 0.0025 |
| 600 | 0.0086 | 0.0037 |
| 900 | 0.0129 | 0.0055 |

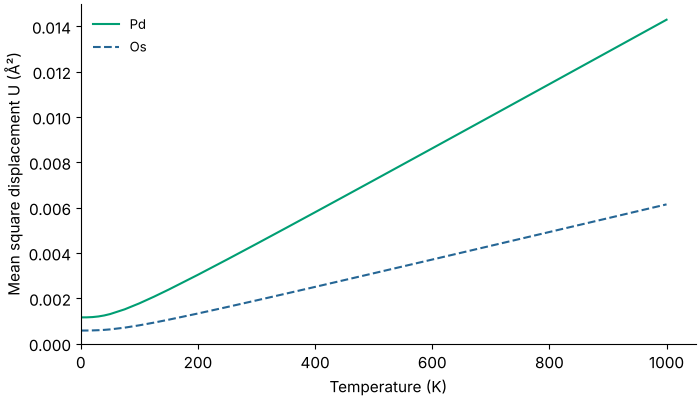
The harmonic mean square displacement along one direction in S3, averaged over directions and over each element's atoms. What remains at 0 K is zero-point motion.

#### The strongest X-ray line, worked through

For 1 0 25, d = 2.0700 Å, so 2θ = 43.69° and sin θ/λ = 0.2415 per Å. Each element's sum is over its atoms in the calculated cell of 16, and holds their phases and thermal factors.

| Element | f (electrons) | Sum, real part | Imaginary part |
| --- | --- | --- | --- |
| Pd | 34.78 | 4.405 | 0.000 |
| Os | 61.14 | 8.294 | 0.000 |

Adding f times each sum gives |F| = 660.3 electrons. The line's strength is |F|² times the number of equivalent reflections, 6, times the Lorentz and polarisation factor (1 + cos²2θ)/(sin²θ·cos θ) = 11.8. Neutrons have the same form without the factor 1 + cos²2θ.

#### Lines

From 2θ = 3.1° to 70°, 24 distinct reflections reach 1% of the strongest for X-rays or for neutrons. Reflections that overlap are listed apart.

| h k l | d (Å) | 2θ (°) | Equivalents | X-ray F (electrons) | X-ray strength (strongest = 100) | Neutron F (fm) | Neutron strength (strongest = 100) |
| --- | --- | --- | --- | --- | --- | --- | --- |
| 0 0 6 | 17.6252 | 5.01 | 2 | 57.5 | 22.3 | 9.1 | 14.0 |
| 0 0 9 | 11.7502 | 7.52 | 2 | 29.1 | 2.5 | 4.6 | 1.6 |
| 0 0 12 | 8.8126 | 10.03 | 2 | 50.4 | 4.2 | 8.0 | 2.7 |
| 1 0 1 | 2.3730 | 37.88 | 6 | 352.0 | 39.1 | 59.2 | 34.3 |
| 0 1 2 | 2.3712 | 37.91 | 6 | 228.7 | 16.5 | 38.3 | 14.3 |
| 0 1 5 | 2.3588 | 38.12 | 6 | 78.5 | 1.9 | 12.7 | 1.6 |
| 0 1 11 | 2.3044 | 39.06 | 6 | 58.9 | 1.0 | 9.7 | 0.9 |
| 0 1 14 | 2.2644 | 39.77 | 6 | 61.6 | 1.1 | 10.0 | 0.9 |
| 0 0 48 | 2.2032 | 40.93 | 2 | 778.6 | 53.7 | 132.7 | 50.0 |
| 1 0 19 | 2.1834 | 41.32 | 6 | 97.5 | 2.5 | 16.6 | 2.3 |
| 0 1 20 | 2.1654 | 41.68 | 6 | 120.0 | 3.7 | 19.7 | 3.2 |
| 1 0 22 | 2.1283 | 42.44 | 6 | 288.5 | 20.4 | 50.5 | 20.4 |
| 0 1 23 | 2.1091 | 42.84 | 6 | 554.6 | 73.7 | 95.8 | 72.2 |
| 0 0 51 | 2.0736 | 43.61 | 2 | 332.1 | 8.5 | 58.6 | 8.7 |
| 1 0 25 | 2.0700 | 43.69 | 6 | 660.3 | 100.0 | 114.8 | 100.0 |
| 0 1 26 | 2.0501 | 44.14 | 6 | 442.5 | 43.9 | 77.8 | 45.1 |
| 1 0 37 | 1.8260 | 49.90 | 6 | 91.9 | 1.4 | 16.6 | 1.7 |
| 1 0 46 | 1.6514 | 55.61 | 6 | 110.1 | 1.6 | 20.7 | 2.2 |
| 0 1 47 | 1.6329 | 56.29 | 6 | 252.2 | 8.2 | 47.7 | 11.3 |
| 1 0 49 | 1.5968 | 57.68 | 6 | 321.0 | 12.6 | 61.2 | 17.9 |
| 0 1 50 | 1.5791 | 58.39 | 6 | 284.0 | 9.6 | 54.4 | 13.9 |
| 1 0 52 | 1.5444 | 59.84 | 6 | 98.5 | 1.1 | 18.9 | 1.6 |
| 1 1 0 | 1.3704 | 68.40 | 6 | 680.1 | 38.9 | 138.7 | 71.9 |
| 1 1 3 | 1.3694 | 68.46 | 12 | 127.5 | 2.7 | 25.2 | 4.7 |

### Limits

Texture, absorption, anomalous scattering and diffuse scattering are left out.

The cell of S3 is still the learned potential's, as DFT didn't relax it, so the peaks' shifts between the two cells are no test of either.

## Local structure and the atoms' vibrations of polymorph S3

The phonons here are calculated in the learned interatomic potential that was used for the structure search.

Total scattering and X-ray absorption fine structure see distances between atoms, blurred by vibration. Neighbours tend to move together, so the blur is less than their separate motions would give. For two atoms joined by the unit vector d, the mean square relative displacement is σ² = d·U₁·d + d·U₂·d − 2⟨(d·u₁)(d·u₂)⟩, where U is an atom's own mean square displacement and the last term is summed over all the phonons with their phases.

### Polymorph S3

The phonons are the learned potential's, from a supercell of 2928 atoms and a mesh of 24×24×2 wave vectors. Distances are those of its static structure, with no thermal expansion.

#### Near contacts

Each row is a set of contacts that symmetry makes equal, in the first shell of its two elements. Two elements are listed if their shortest distance is within 1.25 times the larger of their nearest-neighbour distances. A shell ends at the widest gap in their distances that begins within 1.35 times the shortest. σ² is in Å². The last column is the share of the two atoms' separate motion at 300 K that their moving together removes.

| Pair | Length (Å) | In the primitive cell | σ² at 20 K | σ² at 100 K | σ² at 200 K | σ² at 300 K | σ² at 450 K | σ² at 600 K | Correlation |
| --- | --- | --- | --- | --- | --- | --- | --- | --- | --- |
| Pd–Pd | 2.736 | 6 | 0.0019 | 0.0025 | 0.0039 | 0.0056 | 0.0082 | 0.0108 | 42% |
| Pd–Pd | 2.736 | 6 | 0.0018 | 0.0022 | 0.0034 | 0.0048 | 0.0070 | 0.0092 | 37% |
| Pd–Pd | 2.736 | 6 | 0.0020 | 0.0025 | 0.0040 | 0.0057 | 0.0084 | 0.0111 | 42% |
| Pd–Pd | 2.753 | 3 | 0.0020 | 0.0025 | 0.0041 | 0.0058 | 0.0085 | 0.0112 | 38% |
| Pd–Pd | 2.761 | 6 | 0.0020 | 0.0026 | 0.0042 | 0.0059 | 0.0087 | 0.0115 | 36% |
| Pd–Pd | 2.781 | 6 | 0.0020 | 0.0025 | 0.0041 | 0.0058 | 0.0085 | 0.0112 | 29% |
| Pd–Os | 2.726 | 6 | 0.0014 | 0.0018 | 0.0028 | 0.0040 | 0.0058 | 0.0077 | 31% |
| Os–Os | 2.631 | 6 | 0.0010 | 0.0011 | 0.0017 | 0.0024 | 0.0034 | 0.0045 | 43% |
| Os–Os | 2.672 | 6 | 0.0010 | 0.0011 | 0.0017 | 0.0024 | 0.0035 | 0.0046 | 34% |
| Os–Os | 2.673 | 3 | 0.0010 | 0.0011 | 0.0017 | 0.0024 | 0.0035 | 0.0045 | 34% |
| Os–Os | 2.678 | 6 | 0.0010 | 0.0011 | 0.0017 | 0.0024 | 0.0035 | 0.0046 | 36% |
| Os–Os | 2.685 | 6 | 0.0010 | 0.0012 | 0.0018 | 0.0025 | 0.0036 | 0.0048 | 33% |
| Os–Os | 2.736 | 6 | 0.0010 | 0.0012 | 0.0019 | 0.0027 | 0.0039 | 0.0051 | 23% |
| Os–Os | 2.736 | 6 | 0.0010 | 0.0012 | 0.0018 | 0.0026 | 0.0038 | 0.0050 | 27% |
| Os–Os | 2.736 | 6 | 0.0010 | 0.0013 | 0.0020 | 0.0028 | 0.0041 | 0.0054 | 23% |
| Os–Os | 2.736 | 6 | 0.0010 | 0.0012 | 0.0019 | 0.0027 | 0.0039 | 0.0052 | 23% |
| Os–Os | 2.736 | 6 | 0.0012 | 0.0015 | 0.0025 | 0.0036 | 0.0052 | 0.0069 | 22% |

Where a shell is narrow, a measurement sees its thermal σ² and the static variance of its lengths added together. By kind, and split at any gap of over 0.2 Å, these are:

| Pair | Contacts in the primitive cell | Mean length (Å) | Static variance (Å²) | Thermal σ² at 20 K (Å²) | At 300 K | Range of lengths (Å) | Range of σ² at 300 K |
| --- | --- | --- | --- | --- | --- | --- | --- |
| Pd–Pd | 33 | 2.750 | 0.0003 | 0.0019 | 0.0056 | 2.736 to 2.781 | 0.0048 to 0.0059 |
| Pd–Os | 6 | 2.726 | 0.0000 | 0.0014 | 0.0040 | 2.726 to 2.726 | 0.0040 to 0.0040 |
| Os–Os | 57 | 2.703 | 0.0014 | 0.0010 | 0.0027 | 2.631 to 2.736 | 0.0024 to 0.0036 |

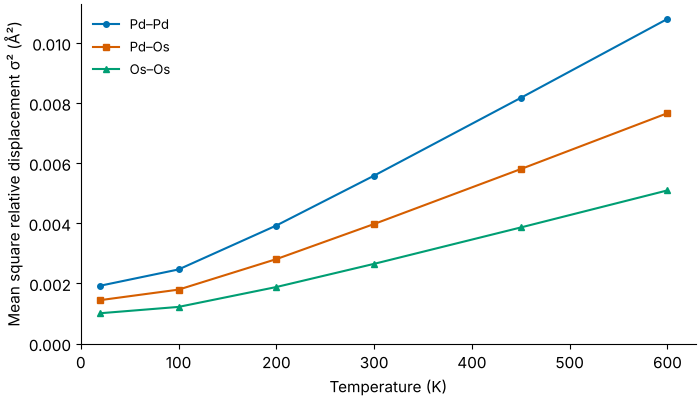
The mean σ² of each kind of near contact in S3. A stiff bond has a small value that rises slowly.

#### Pair distribution

Every pair within 13.5 Å adds a Gaussian of variance σ² at its distance. With ρᵢⱼ(r) the pairs of two elements per Å and per atom, each counted from both of its atoms, ρ the atoms per Å³ and w an element's weight, G(r) = Σ wᵢ·wⱼ·ρᵢⱼ(r)/(⟨w⟩²·r) − 4πr·ρ. Here ρ = 1/14.238. For X-rays w is taken as the atomic number, and for neutrons it is the natural element's scattering length in pymatgen's table. At 300 K, in 1/Å²:

| r (Å) | X-rays | neutrons |
| --- | --- | --- |
| 1.20 | −1.06 | −1.06 |
| 1.30 | −1.15 | −1.15 |
| 1.40 | −1.24 | −1.24 |
| 1.50 | −1.32 | −1.32 |
| 1.60 | −1.41 | −1.41 |
| 1.70 | −1.50 | −1.50 |
| 1.80 | −1.59 | −1.59 |
| 1.90 | −1.68 | −1.68 |
| 2.00 | −1.77 | −1.77 |
| 2.10 | −1.85 | −1.85 |
| 2.20 | −1.94 | −1.94 |
| 2.30 | −2.03 | −2.03 |
| 2.40 | −2.12 | −2.12 |
| 2.50 | −2.08 | −2.07 |
| 2.60 | 5.08 | 5.31 |
| 2.70 | 24.52 | 25.12 |
| 2.80 | 8.49 | 8.41 |
| 2.90 | −1.84 | −1.91 |
| 3.00 | −2.63 | −2.63 |
| 3.10 | −2.74 | −2.74 |
| 3.20 | −2.82 | −2.82 |
| 3.30 | −2.91 | −2.91 |
| 3.40 | −3.00 | −3.00 |
| 3.50 | −3.09 | −3.09 |
| 3.60 | −3.16 | −3.16 |
| 3.70 | −2.12 | −2.09 |
| 3.80 | 5.90 | 6.17 |
| 3.90 | 1.60 | 1.58 |
| 4.00 | −2.83 | −2.90 |
| 4.10 | −3.53 | −3.54 |
| 4.20 | −3.21 | −3.19 |
| 4.30 | −1.50 | −1.41 |
| 4.40 | −2.91 | −2.89 |
| 4.50 | −3.50 | −3.53 |
| 4.60 | 0.63 | 0.67 |
| 4.70 | 20.07 | 20.63 |
| 4.80 | 6.47 | 6.41 |
| 4.90 | −3.23 | −3.33 |
| 5.00 | −1.60 | −1.50 |
| 5.10 | 7.69 | 8.14 |
| 5.20 | 0.19 | 0.24 |
| 5.30 | −2.57 | −2.72 |
| 5.40 | −0.23 | −0.26 |
| 5.50 | 2.36 | 2.48 |
| 5.60 | −3.99 | −4.03 |
| 5.70 | −4.97 | −4.98 |
| 5.80 | −5.11 | −5.11 |
| 5.90 | −5.05 | −5.06 |
| 6.00 | −0.89 | −0.82 |
| 6.10 | 7.72 | 7.95 |
| 6.20 | −1.90 | −2.04 |
| 6.30 | −2.93 | −2.91 |
| 6.40 | 4.32 | 4.66 |
| 6.50 | −1.30 | −1.28 |
| 6.60 | 0.61 | 0.67 |
| 6.70 | 3.47 | 3.65 |
| 6.80 | −3.76 | −3.82 |
| 6.90 | −0.27 | −0.14 |
| 7.00 | 2.95 | 3.13 |
| 7.10 | −0.02 | −0.10 |
| 7.20 | 18.53 | 19.04 |
| 7.30 | 6.76 | 6.78 |
| 7.40 | −4.65 | −4.79 |
| 7.50 | −5.82 | −5.88 |
| 7.60 | −4.64 | −4.61 |
| 7.70 | 0.70 | 0.93 |
| 7.80 | −3.65 | −3.66 |
| 7.90 | −5.47 | −5.57 |
| 8.00 | −5.73 | −5.83 |

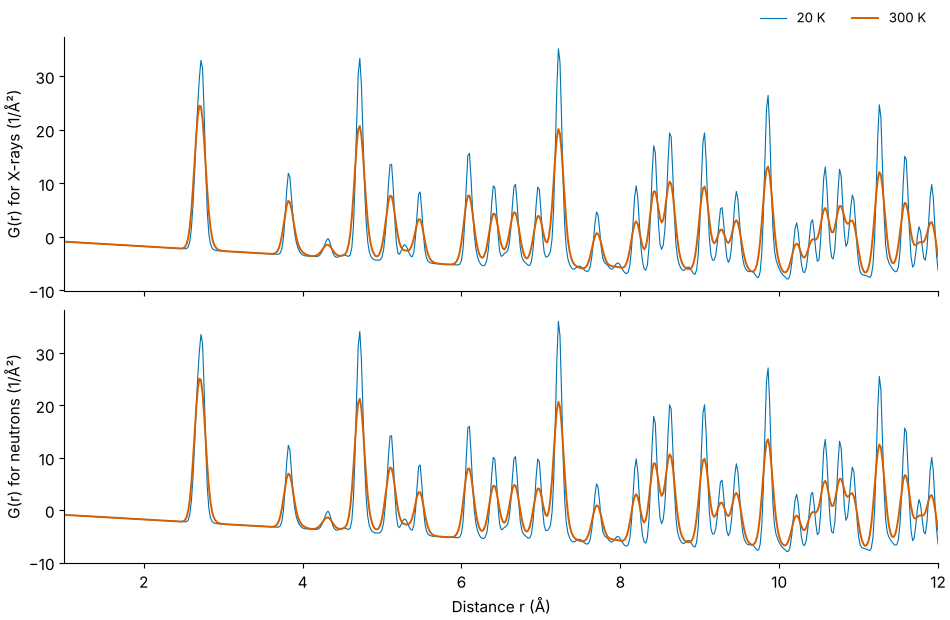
The reduced pair distribution function of S3 at 20 and 300 K, weighted for X-rays and for neutrons. The peaks' widths come from harmonic vibration alone, with no instrument's blur.

#### Kinetic energies and isotopes

An atom's kinetic energy K is half of its share of every mode's energy, and its mean force constant is its mass times its mean square angular frequency. K exceeds the classical 3kT/2 by an amount that, when hot, goes as the force constant over the mass, so among one element's sites the stiffest draws the heavy isotopes most. Modes too soft to count elsewhere are given their classical energy here. For a nominal isotope one unit heavier than the element's mean mass m, whether or not it has one, ln β = (K/kT − 3/2)/(m + 1), to first order in the mass. For the first site below at 300 K that is (40.622/25.852 − 1.5)/(106.42 + 1) = 0.66×10⁻³. Between two phases at equilibrium the difference of their 1000 ln β is the vibrational part of the fractionation, per thousand. In the heaviest elements the nucleus's size matters more.

| Element | Atoms | Nearest neighbour (Å) | K at 20 K (meV) | K at 300 K | K at 600 K | Force constant (N/m) | 1000 ln β at 300 K | At 600 K |
| --- | --- | --- | --- | --- | --- | --- | --- | --- |
| Pd | 2 | 2.736 | 14.104 | 40.622 | 78.487 | 158 | 0.66 | 0.17 |
| Pd | 2 | 2.726 | 15.253 | 40.895 | 78.625 | 181 | 0.76 | 0.19 |
| Pd | 2 | 2.736 | 13.807 | 40.542 | 78.446 | 151 | 0.64 | 0.16 |
| Os | 2 | 2.672 | 15.804 | 40.991 | 78.673 | 338 | 0.45 | 0.11 |
| Os | 2 | 2.631 | 16.202 | 41.118 | 78.738 | 358 | 0.47 | 0.12 |
| Os | 2 | 2.678 | 15.441 | 40.890 | 78.622 | 322 | 0.43 | 0.11 |
| Os | 2 | 2.672 | 15.649 | 40.945 | 78.650 | 331 | 0.44 | 0.11 |
| Os | 2 | 2.631 | 14.233 | 40.603 | 78.477 | 278 | 0.37 | 0.09 |

### Limits

The motion is harmonic, so the peaks are symmetric. These values have no error bar of their own.
